# Simulated properties of CsRbTlCoCl6, polymorph S486

The nominal charges in CsRbTlCoCl6 are Cs +1, Rb +1, Tl +1, Co +3 and Cl -1. A structure search gave the polymorphs and their orderings their names. “The learned potential” is the interatomic potential of that search. Our DFT code, like VASP, is a plane-wave DFT code. r²SCAN+EpsX is a hybrid whose share of exact exchange is set by the crystal's calculated ε∞. These logs supplement a report on the compound, whose other calculations supply the inputs that aren't derived here.

S486, an ordered state, as relaxed in r²SCAN+rVV10 with no U, in fractional coordinates:
P1; a 7.217, b 7.319, c 26.329, α 83.2, β 89.9, γ 60.9
Cs 0.422 0.154 0.289
Cs 0.063 0.889 0.178
Cs 0.126 0.738 0.411
Cs 0.620 0.698 0.952
Rb 0.370 0.273 0.083
Rb 0.934 0.088 0.807
Rb 0.565 0.787 0.725
Rb 0.836 0.368 0.593
Tl 0.009 0.996 0.997
Tl 0.784 0.430 0.366
Tl 0.498 0.032 0.502
Tl 0.311 0.384 0.873
Co 0.739 0.523 0.237
Co 0.717 0.586 0.119
Co 0.198 0.448 0.710
Co 0.164 0.741 0.581
Cl 0.448 0.642 0.297
Cl 0.911 0.174 0.293
Cl 0.916 0.639 0.299
Cl 0.037 0.398 0.184
Cl 0.586 0.857 0.184
Cl 0.569 0.403 0.183
Cl 0.386 0.781 0.074
Cl 0.848 0.297 0.073
Cl 0.878 0.754 0.072
Cl 0.147 0.218 0.412
Cl 0.640 0.707 0.426
Cl 0.610 0.226 0.406
Cl 0.075 0.735 0.908
Cl 0.044 0.270 0.902
Cl 0.043 0.600 0.780
Cl 0.539 0.343 0.698
Cl 0.272 0.442 0.547
Cl 0.109 0.199 0.700
Cl 0.941 0.006 0.522
Cl 0.971 0.733 0.649
Cl 0.415 0.818 0.604
Cl 0.492 0.058 0.826
Cl 0.533 0.539 0.833
Cl 0.532 0.224 0.961
Cs has 10 to 12 Cl at 3.51–3.97 Å; Rb has 6 to 10 Cl at 3.19–3.83 Å; Tl has 6 Cl at 2.52–3.15 Å; Co has 4 or 6 Cl at 2.23–2.60 Å.
By those neighbours, the Cs polyhedra share corners and faces with one another and form sheets; the Rb polyhedra share corners, edges and faces with one another and form sheets; the Tl polyhedra share corners with one another and form sheets; the Co polyhedra share corners and faces with one another and form isolated groups. All the bonds between cations and anions together form a three-dimensional network.

A calculation below may use another cell or other axes, or relax the structure again.

## Magnetism of CsRbTlCoCl6, polymorph S486

These runs look for the magnetic ground state. They fix a Hubbard U, try several fillings of the open shells, and go on to compare spin orders where there are any to compare.

Starting structure, polymorph S486, as r²SCAN+rVV10 relaxed it
atoms  volume (Å³ an atom)
40     30.108

Our DFT code, linear response in r²SCAN+U, polymorph S486, in a first state, with U in = Co 4.0 eV, cell repeated 1×1×1
Crystal: 40 atoms, lattice volume = 1204.332 Å³
Co (atom 24 and its equivalents): n₀ = 7.2423, χ₀ = -0.0758 eV⁻¹, χ = -0.0587 eV⁻¹, U = 3.857 eV
Co (atom 25 and its equivalents): n₀ = 7.2618, χ₀ = -0.0855 eV⁻¹, χ = -0.0640 eV⁻¹, U = 3.922 eV
Co (atom 26 and its equivalents): n₀ = 7.2522, χ₀ = -0.0817 eV⁻¹, χ = -0.0621 eV⁻¹, U = 3.856 eV
Co (atom 27 and its equivalents): n₀ = 7.2602, χ₀ = -0.0839 eV⁻¹, χ = -0.0631 eV⁻¹, U = 3.920 eV

Our DFT code, linear response in r²SCAN+U, polymorph S486, in the lowest state of the search below, with U in = Co 3.89 eV, cell repeated 1×1×1
Crystal: 40 atoms, lattice volume = 1204.332 Å³
Co (atom 24 and its equivalents): n₀ = 7.2471, χ₀ = -0.0780 eV⁻¹, χ = -0.0588 eV⁻¹, U = 4.187 eV
Co (atom 25 and its equivalents): n₀ = 7.2470, χ₀ = -0.0791 eV⁻¹, χ = -0.0594 eV⁻¹, U = 4.187 eV
Co (atom 26 and its equivalents): n₀ = 7.2552, χ₀ = -0.0829 eV⁻¹, χ = -0.0617 eV⁻¹, U = 4.151 eV
Co (atom 27 and its equivalents): n₀ = 7.2632, χ₀ = -0.0851 eV⁻¹, χ = -0.0626 eV⁻¹, U = 4.222 eV



Occupation-matrix control in r²SCAN+U, polymorph S486, Co with 7 electrons: 12 of 12 starts converged (the shell has 10 high-spin fillings), and the lowest 10 are listed
start                            above lowest (eV an ion)  gap (eV)  moments (μB)
↑ z2 xz yz x2-y2 xy, ↓ yz xy     0.0000                    1.20      Co |m| 2.60 to 2.69
↑ z2 xz yz x2-y2 xy, ↓ xz x2-y2  0.0008                    1.20      Co |m| 2.60 to 2.69
↑ z2 xz yz x2-y2 xy, ↓ z2 xz     0.0008                    1.20      Co |m| 2.60 to 2.69
↑ z2 xz yz x2-y2 xy, ↓ x2-y2 xy  0.0022                    1.20      Co |m| 2.60 to 2.69
↑ z2 xz yz x2-y2 xy, ↓ z2 xy     0.4785                    0.93      Co |m| 2.64 to 2.73
↑ z2 xz yz x2-y2 xy, ↓ yz x2-y2  0.4819                    0.92      Co |m| 2.64 to 2.73
↑ z2 xz yz x2-y2 xy, ↓ z2 yz     0.4819                    0.91      Co |m| 2.64 to 2.73
↑ z2 xz yz x2-y2 xy, ↓ xz yz     0.5658                    1.14      Co |m| 2.65 to 2.68
↑ z2 xz yz x2-y2 xy, ↓ xz xy     0.5678                    1.16      Co |m| 2.66 to 2.68
↑ z2 xz yz x2-y2 xy, ↓ z2 x2-y2  0.6684                    1.06      Co |m| 2.60 to 2.78

The routes to the ground state at that U, polymorph S486. Each is named for its start, which the run is free to leave. The fillings tried have the nominal charge's count of electrons, or one within an electron of it. Where none of them beat the state that the search began with, an element's lowest filling is that state's
route                          E (eV)         gap (eV)  moments (μB)
lowest of all                  -128279.78322  1.197     Co +2.69,+2.67,-2.61,+2.60
each element's lowest filling  -128279.77848  1.196     Co +2.69,+2.67,+2.61,+2.60
Our code's search              -128279.78322  1.197     Co +2.69,+2.67,-2.61,+2.60
U-ramping                      not converged            none

Unlike fillings after relaxation of the cell and atoms in r²SCAN+U+D4, polymorph S486. The spin orders are calculated on filling 1
state      atoms  volume (Å³ an atom)  space group  E (eV)         gap (eV)  moments (μB)
filling 1  40     31.219               P1           -128282.5925   1.321     Co +2.71,+2.69,+2.64,+2.63
filling 2  40     31.207               P1           -128282.59036  1.246     Co +2.71,+2.70,+2.64,+2.63
filling 3  40     30.879               P1           -128279.7063   1.273     Co +0.94,+0.94,+0.94,+2.63

The same in HSE06+D4, polymorph S486
state      E (eV)         gap (eV)  moments (μB)
filling 1  -128058.12456  1.894     Co +2.68,+2.67,+2.61,+2.60
filling 3  -128055.10619  1.679     Co +0.91,+0.90,+0.91,+2.60

The primitive cell to which the supercells and wavevectors below refer, and its spins, polymorph S486
a =   7.3239   0.0100  -0.0346  (Å; length 7.324)
b =   3.5913   6.4610  -0.0024  (Å; length 7.392)
c =   0.0446   3.6272  26.4179  (Å; length 26.666)
element  fractional position   moment (μB)
Co       0.7421 0.5226 0.2363  +2.71
Co       0.7112 0.5928 0.1173  +2.69
Co       0.1936 0.4450 0.7126  +2.64
Co       0.1834 0.7332 0.5807  +2.63

Collinear spin orders in r²SCAN+U, polymorph S486: the lowest 14 of 35, each against parallel spins in its own supercell (rows of the matrix on the primitive cell)
supercell    spins     above parallel (meV a primitive cell)  gap (eV)
200/010/001  uuuddddu  -4.490                                 1.44
200/010/001  uududdud  -4.484                                 1.44
101/011/002  uuuddddu  -4.480                                 1.44
110/020/001  uududdud  -4.471                                 1.44
110/020/001  uuuddddu  -4.455                                 1.44
101/011/002  uududdud  -4.445                                 1.44
100/020/001  uuuddddu  -4.370                                 1.44
100/011/002  uuuddddu  -4.357                                 1.44
100/020/001  uududdud  -4.352                                 1.44
100/010/001  uudu      -4.173                                 1.32
100/010/001  uuud      -4.134                                 1.32
200/010/001  udduduud  -3.603                                 1.44
200/010/001  ududdudu  -3.583                                 1.44
101/011/002  udduduud  -3.572                                 1.45

The order that is called the lowest from here on, polymorph S486
uuuddddu in 101/011/002
It lies 0.010 meV a primitive cell above uuuddddu in 200/010/001, and is taken because a near-tie goes to the earlier supercell in a fixed list, and to parallel spins.

Heisenberg fit, E = −Σ J s·s′ over pairs of unit spins within 12.0 Å, polymorph S486: 35 orders, rms energy 2.995 meV, rms miss of an order that is left out 0.110 meV
pair   distance (Å)  pairs a cell  J (meV)         error (meV)
Co–Co  3.14–3.14     1             0.429           0.019
Co–Co  3.87–3.87     1             -2.036          0.019
Co–Co  6.70–6.70     1             0.006           0.019
Co–Co  7.32–7.39     9             -0.022          0.003
Co–Co  7.45–7.45     4             -0.013          0.005
Co–Co  7.75–7.75     1             not determined
Co–Co  7.94–8.00     3             -0.007          0.007
Co–Co  8.06–8.09     3             -0.004          0.007
Co–Co  9.00–9.00     1             not determined
Co–Co  9.10–9.10     1             not determined
Co–Co  9.71–9.71     1             not determined
Co–Co  9.88–9.88     1             not determined
Co–Co  10.05–10.05   1             not determined
Co–Co  10.27–10.27   1             not determined
Co–Co  11.38–11.44   2             not determined
Co–Co  11.70–11.78   2             not determined

Our DFT code, HSE06, polymorph S486, the lowest order, run in supercell 101/011/002
Crystal: 80 atoms, lattice volume = 2497.511 Å³
Magnetization: 0.0000 μB (360.0000 up, 360.0000 down)
Absolute magnetization: 24.3113 μB (∫|ρ↑−ρ↓|, with the PAW one-centre terms)
E sigma→0 (E₀):  -256103.354545 eV

Our DFT code, HSE06, polymorph S486, a rival (uududdud in 101/011/002), run in supercell 101/011/002
Crystal: 80 atoms, lattice volume = 2497.511 Å³
Magnetization: 0.0000 μB (360.0000 up, 360.0000 down)
Absolute magnetization: 24.3129 μB (∫|ρ↑−ρ↓|, with the PAW one-centre terms)
E sigma→0 (E₀):  -256103.354483 eV

That rival above the lowest order, polymorph S486. It is the closest among the orders that fit one supercell with the lowest, kept their moments before the hybrid and differ from it in the fitted pairs' alignments. The hybrid's difference is rounded to a hundredth of a meV
functional  meV a primitive cell
r²SCAN+U    0.035
HSE06       0.030
other orders that lie below that rival in r²SCAN+U and weren't run in HSE06: 4, the nearest within 0.003 meV of the lowest

Classical Monte Carlo on the fitted couplings, without anisotropy, polymorph S486. Those that aren't determined keep the damped fit's own values. The order parameter m is the root of the spins' share in their strongest wavevector, and the other columns are the largest cell's. χ is from the net moment's mean square with nothing subtracted, so in a cell with a net moment it grows with the cell
T (K)  m, 512 spins  m, 1152 spins  m, 4096 spins  C (k_B a spin)  χ (μB/T a spin)  net moment / saturation  wavevector
0.169  0.396         0.415          0.247          1.09            0.868            0.004                    0.438 0.562 0.75
0.224  0.331         0.300          0.174          1.21            0.945            0.005                    0.438 0.562 0.5
0.298  0.297         0.223          0.131          1.03            0.857            0.006                    0.438 0.562 0.25
0.395  0.256         0.184          0.109          0.57            1.03             0.007                    0.375 0.562 0.5

Peaks in that Monte Carlo, polymorph S486
spins  peak of m's variance (K)  maximum of smoothed C (K)  its height (k_B a spin)
512    0.17                      0.195                      1.04
1152   0.21                      0.195                      1.20
4096   0.18                      0.224                      1.06
peak of m's variance for 8 sets of couplings drawn from the fit's errors, each cooled through half as many temperatures, 512 spins (K): 0.35, 0.37, 0.46, 0.36, 0.39, 0.29, 0.35, 0.23
their standard deviation (K): 0.07
m at the lowest temperature (0.169 K), from the smallest cell to the largest: 0.396, 0.415, 0.247
the largest cell's strongest wavevector at the 1 temperatures below the peak: 0.438 0.562 0.75 at 1
its highest m there: 0.247, too low to establish an order with one wavevector

The lowest order after its own relaxation in r²SCAN+U+D4, polymorph S486. A supercell has its own k-mesh, so this energy doesn't compare with the primitive cell's
state         atoms  volume (Å³ an atom)  space group  E (eV)         gap (eV)  moments (μB)
lowest order  80     31.219               P1           -256565.17357  1.431     Co +2.71,+2.69,+2.64,-2.63,-2.71,-2.69,-2.64,+2.63



Our DFT code, the lowest of the runs with spin–orbit coupling, polymorph S486. Fully relativistic potentials give this energy a zero of its own.
r²SCAN+U gives a shell that isn't half full too little orbital moment, in an f shell by several times, so its orbital and total moments here are unreliable
Magnetization: |M| = 0.0000 μB,  M = (+0.0000, +0.0000, -0.0000) μB
E sigma→0 (E₀):  -256132.700971 eV
--- Hubbard shell moments (per corrected site; Tr N in electrons; μ in μ_B) ---
  shell 0 (Co): Tr N=7.2349  μ_S=(+1.9408, +1.9408, +0.0000)  μ_L=(+0.0663, +0.0685, +0.0003)  μ=(+2.0072, +2.0094, +0.0003)
  shell 1 (Co): Tr N=7.2326  μ_S=(+1.9400, +1.9399, +0.0000)  μ_L=(+0.0706, +0.0699, -0.0002)  μ=(+2.0106, +2.0099, -0.0002)
  shell 2 (Co): Tr N=7.2399  μ_S=(+1.9299, +1.9299, +0.0000)  μ_L=(+0.0727, +0.0697, +0.0015)  μ=(+2.0026, +1.9995, +0.0015)
  shell 3 (Co): Tr N=7.2489  μ_S=(-1.9222, -1.9223, -0.0000)  μ_L=(-0.0694, -0.0699, -0.0017)  μ=(-1.9917, -1.9922, -0.0018)
  shell 4 (Co): Tr N=7.2349  μ_S=(-1.9408, -1.9408, -0.0000)  μ_L=(-0.0663, -0.0685, -0.0003)  μ=(-2.0072, -2.0094, -0.0003)
  (the other shells' lines are left out)

Our DFT code, high-frequency dielectric tensor by linear response in HSE06, polymorph S486, and the hybrid's share of exact exchange
  2.843    0.012   -0.014
  0.012    2.853    0.032
 -0.014    0.032    2.985
3 / trace = 3 / 8.682 = 0.346
Our DFT code warned that the k-mesh looks too coarse for this response.

On the structure relaxed in r2SCAN+EpsX+D4, polymorph S486 (80 atoms, P1, 30.847 Å³ an atom). The gaps are between the points of a coarse k-mesh, and so are upper limits
method and order                E (eV)         gap (eV)  net moment (μB)  moments (μB)
r2SCAN+EpsX+D4, lowest order    -256518.45556  3.821     0.0              Co +2.74,+2.73,+2.68,-2.67,-2.74,-2.73,-2.68,+2.67
r2SCAN+EpsX+D4, parallel spins  -256518.44801  3.716     24.0             Co +2.74,+2.73,+2.68,+2.67,+2.74,+2.73,+2.68,+2.67
HSE06+D4, lowest order          -256116.35898  2.303     0.0              Co +2.67,+2.66,+2.60,-2.59,-2.67,-2.66,-2.60,+2.59

The lowest order's own cell after that relaxation, and its moments over 0.3 μB, polymorph S486
a =  -3.7339   6.4425   0.0352  (Å; length 7.446)
b = -10.8558  -6.4258   0.0478  (Å; length 12.615)
c =  -3.5511  -2.8190  26.2862  (Å; length 26.674)
element  fractional position   moment (μB)
Co       0.5075 0.7486 0.2366  +2.75
Co       0.4981 0.7896 0.1179  +2.73
Co       0.9763 0.8280 0.7122  +2.68
Co       0.0641 0.7493 0.5798  -2.67
Co       0.0075 0.2485 0.2366  -2.75
Co       0.9981 0.2896 0.1179  -2.73
Co       0.4763 0.3280 0.7122  -2.68
Co       0.5641 0.2493 0.5798  +2.67

### Limits

An order is the lowest only among the collinear ones that were tried, and on the one state of the open shells that they started from. Any temperature is for classical spins with fitted couplings. For an open f shell that isn't half filled, those leave out the shell's large anisotropy, and the temperature is no prediction.

## Powder patterns and thermal motion of polymorph S486

DFT here is VASP in r²SCAN+rVV10.

The phonons here are calculated in the learned interatomic potential that was used for the structure search.

A powder pattern is how a laboratory would recognise the phase. The lines' places follow from the cell by Bragg's law, λ = 2d sin θ, and their strengths from the structure factor F = Σ f·exp(−2π² g·U·g)·exp(2πi g·r), summed over the atoms. Here g is the reciprocal vector of length 1/d, r an atom's place, U its tensor of mean square displacements, and f its scattering strength. For X-rays f starts at the atomic number and falls with sin θ/λ, and for neutrons it's a fixed length, which doesn't grow with the atomic number. Both come from standard tables for neutral, natural atoms. The wavelength is set to λ = 1.5406 Å (copper Kα₁) throughout.

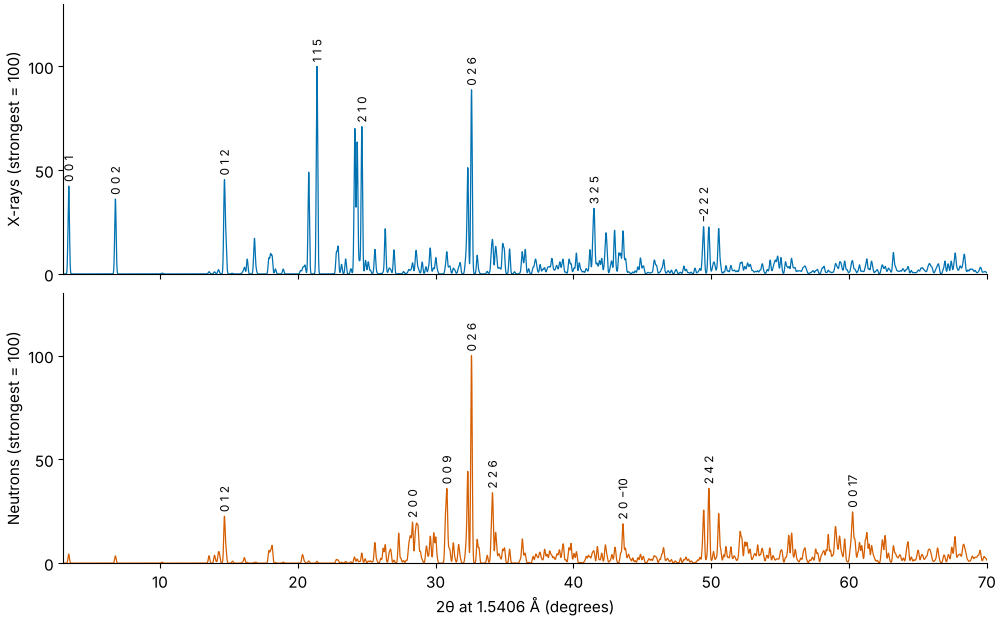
The calculated powder pattern of S486, for X-rays (top) and neutrons (bottom). Lines are given a full width of 0.12°, and some strong peaks are labelled, in the conventional cell of S486, by the reflection that adds the most at their top.

### Polymorph S486

DFT's static cell, in P1, has a = 7.217, b = 7.319 and c = 26.329 Å, with α = 83.2°, β = 89.9° and γ = 60.9°. No thermal expansion could be calculated for it, so that cell is used, and a warm sample's lines would shift.

Its harmonic phonons in the learned potential aren't all real as interpolated, so no thermal factors are applied, and the lines at high angles are too strong.

#### The strongest X-ray line, worked through

For 2 1 0, d = 3.6083 Å, so 2θ = 24.65° and sin θ/λ = 0.1386 per Å. Each element's sum is over its atoms in the calculated cell of 40, and holds their phases.

| Element | f (electrons) | Sum, real part | Imaginary part |
| --- | --- | --- | --- |
| Cl | 13.98 | −5.153 | −1.891 |
| Co | 23.31 | 3.457 | −0.274 |
| Rb | 32.18 | 3.797 | −0.435 |
| Cs | 48.07 | 3.918 | −0.366 |
| Tl | 73.84 | 3.980 | 0.292 |

Adding f times each sum gives |F| = 614.5 electrons. The line's strength is |F|² times the number of equivalent reflections, 2, times the Lorentz and polarisation factor (1 + cos²2θ)/(sin²θ·cos θ) = 41.0. Neutrons have the same form without the factor 1 + cos²2θ.

#### Lines

From 2θ = 3.1° to 70°, 723 distinct reflections reach 1% of the strongest for X-rays or for neutrons. These are the 150 strongest. Reflections that overlap are listed apart.

| h k l | d (Å) | 2θ (°) | Equivalents | X-ray F (electrons) | X-ray strength (strongest = 100) | Neutron F (fm) | Neutron strength (strongest = 100) |
| --- | --- | --- | --- | --- | --- | --- | --- |
| 0 0 1 | 26.0892 | 3.38 | 2 | 63.5 | 59.7 | 6.7 | 8.3 |
| 0 0 2 | 13.0446 | 6.77 | 2 | 117.5 | 50.9 | 12.0 | 6.7 |
| 1 0 −1 | 6.2102 | 14.25 | 2 | 58.4 | 2.8 | 28.6 | 8.6 |
| 1 0 1 | 6.0311 | 14.68 | 2 | 164.8 | 21.0 | 35.1 | 12.3 |
| 0 1 2 | 6.0287 | 14.68 | 2 | 230.6 | 41.1 | 54.6 | 29.6 |
| 1 1 −1 | 5.9844 | 14.79 | 2 | 168.6 | 21.6 | 33.7 | 11.1 |
| 0 1 −2 | 5.4213 | 16.34 | 2 | 127.4 | 10.1 | 9.6 | 0.7 |
| 1 0 −3 | 5.2617 | 16.84 | 2 | 143.7 | 12.1 | 5.7 | 0.2 |
| 1 1 3 | 5.2492 | 16.88 | 2 | 155.0 | 14.0 | 7.6 | 0.4 |
| 1 0 3 | 4.9502 | 17.90 | 2 | 141.2 | 10.3 | 40.4 | 10.9 |
| 1 1 −3 | 4.9166 | 18.03 | 2 | 156.5 | 12.4 | 38.9 | 10.1 |
| 0 1 4 | 4.8860 | 18.14 | 2 | 151.3 | 11.5 | 48.3 | 15.3 |
| 0 1 −4 | 4.2675 | 20.80 | 2 | 428.1 | 69.2 | 19.8 | 2.0 |
| 1 0 −5 | 4.1500 | 21.39 | 2 | 415.1 | 61.4 | 13.0 | 0.8 |
| 1 1 5 | 4.1485 | 21.40 | 2 | 474.5 | 80.1 | 12.9 | 0.8 |
| 1 0 5 | 3.8961 | 22.81 | 2 | 209.9 | 13.7 | 27.9 | 3.3 |
| 1 1 −5 | 3.8758 | 22.93 | 2 | 241.9 | 18.0 | 25.9 | 2.8 |
| 0 1 −5 | 3.7861 | 23.48 | 2 | 186.4 | 10.2 | 19.8 | 1.6 |
| −1 1 1 | 3.6831 | 24.14 | 2 | 579.8 | 93.0 | 26.1 | 2.6 |
| 1 2 1 | 3.6575 | 24.32 | 2 | 555.5 | 84.1 | 30.5 | 3.4 |
| 1 2 0 | 3.6331 | 24.48 | 2 | 172.6 | 8.0 | 15.4 | 0.9 |
| 2 1 0 | 3.6083 | 24.65 | 2 | 614.5 | 100.0 | 47.4 | 8.1 |
| 1 2 −1 | 3.5421 | 25.12 | 2 | 180.0 | 8.3 | 23.1 | 1.9 |
| 2 1 2 | 3.4804 | 25.57 | 2 | 141.3 | 4.9 | 54.5 | 10.0 |
| 2 1 −2 | 3.4750 | 25.61 | 2 | 218.6 | 11.7 | 43.3 | 6.3 |
| 1 2 −2 | 3.3985 | 26.20 | 2 | 68.0 | 1.1 | 64.5 | 13.4 |
| 0 1 −6 | 3.3797 | 26.35 | 2 | 365.0 | 30.7 | 72.6 | 16.7 |
| 1 2 4 | 3.3450 | 26.63 | 2 | 119.8 | 3.2 | 48.8 | 7.4 |
| 2 1 −3 | 3.3292 | 26.76 | 2 | 96.0 | 2.1 | 56.4 | 9.8 |
| 1 0 −7 | 3.3012 | 26.99 | 2 | 209.3 | 9.6 | 23.9 | 1.7 |
| 0 0 8 | 3.2611 | 27.33 | 2 | 36.9 | 0.3 | 96.2 | 27.4 |
| 0 2 2 | 3.1792 | 28.04 | 2 | 111.4 | 2.5 | 68.2 | 13.1 |
| 0 2 0 | 3.1691 | 28.14 | 2 | 71.7 | 1.0 | 72.2 | 14.6 |
| 2 1 4 | 3.1614 | 28.20 | 2 | 28.4 | 0.2 | 59.1 | 9.8 |
| 2 0 0 | 3.1471 | 28.34 | 2 | 185.1 | 6.8 | 111.1 | 34.2 |
| 2 2 1 | 3.1279 | 28.51 | 2 | 122.9 | 2.9 | 82.8 | 18.8 |
| 1 0 7 | 3.1204 | 28.58 | 2 | 244.2 | 11.6 | 62.4 | 10.6 |
| 0 2 3 | 3.1155 | 28.63 | 2 | 142.9 | 3.9 | 89.6 | 21.8 |
| 1 1 −7 | 3.1080 | 28.70 | 2 | 108.4 | 2.3 | 55.6 | 8.4 |
| 2 0 −2 | 3.1051 | 28.73 | 2 | 41.7 | 0.3 | 77.1 | 16.0 |
| 2 0 1 | 3.1009 | 28.77 | 2 | 102.0 | 2.0 | 59.0 | 9.3 |
| 2 2 2 | 3.0872 | 28.90 | 2 | 44.4 | 0.4 | 61.0 | 9.9 |
| 0 1 8 | 3.0729 | 29.03 | 2 | 205.4 | 7.9 | 30.7 | 2.5 |
| 1 −1 4 | 3.0457 | 29.30 | 2 | 163.3 | 4.9 | 55.8 | 8.1 |
| 0 1 −7 | 3.0390 | 29.37 | 2 | 14.0 | 0.0 | 65.1 | 11.0 |
| 0 2 4 | 3.0143 | 29.61 | 2 | 295.1 | 15.6 | 88.9 | 20.1 |
| 2 2 3 | 3.0072 | 29.68 | 2 | 98.1 | 1.7 | 53.4 | 7.2 |
| 0 2 −2 | 2.9886 | 29.87 | 2 | 89.4 | 1.4 | 100.0 | 25.0 |
| 1 0 −8 | 2.9746 | 30.02 | 2 | 189.1 | 6.2 | 77.5 | 14.9 |
| 2 0 −4 | 2.9084 | 30.72 | 2 | 152.3 | 3.9 | 124.3 | 36.7 |
| 2 0 3 | 2.9004 | 30.80 | 2 | 127.5 | 2.7 | 63.8 | 9.6 |
| 0 0 9 | 2.8988 | 30.82 | 2 | 261.6 | 11.3 | 117.1 | 32.4 |
| 2 2 4 | 2.8968 | 30.84 | 2 | 66.6 | 0.7 | 101.1 | 24.1 |
| 0 2 5 | 2.8865 | 30.96 | 2 | 146.1 | 3.5 | 65.5 | 10.0 |
| 2 2 −3 | 2.8780 | 31.05 | 2 | 167.6 | 4.6 | 66.1 | 10.2 |
| 0 2 −3 | 2.8565 | 31.29 | 2 | 153.5 | 3.8 | 89.4 | 18.3 |
| 1 0 8 | 2.8226 | 31.67 | 2 | 158.4 | 3.9 | 85.4 | 16.4 |
| 1 1 −8 | 2.8127 | 31.79 | 2 | 219.5 | 7.4 | 45.3 | 4.6 |
| 2 0 −5 | 2.7748 | 32.23 | 2 | 235.1 | 8.3 | 80.8 | 14.2 |
| 2 0 4 | 2.7658 | 32.34 | 2 | 655.3 | 63.8 | 187.0 | 75.5 |
| 2 2 −4 | 2.7451 | 32.59 | 2 | 618.0 | 55.8 | 213.8 | 97.2 |
| 0 2 6 | 2.7428 | 32.62 | 2 | 712.0 | 73.9 | 217.0 | 100.0 |
| 0 2 −4 | 2.7107 | 33.02 | 2 | 297.5 | 12.6 | 100.9 | 21.1 |
| 1 0 −9 | 2.6996 | 33.16 | 2 | 56.5 | 0.4 | 71.2 | 10.4 |
| 1 −1 6 | 2.6537 | 33.75 | 2 | 114.8 | 1.8 | 59.7 | 7.1 |
| 2 0 −6 | 2.6309 | 34.05 | 2 | 310.0 | 12.8 | 112.3 | 24.7 |
| 2 2 6 | 2.6246 | 34.13 | 2 | 338.8 | 15.2 | 158.6 | 49.1 |
| 2 0 5 | 2.6215 | 34.18 | 2 | 226.9 | 6.8 | 78.8 | 12.1 |
| 0 0 10 | 2.6089 | 34.35 | 2 | 347.2 | 15.7 | 112.5 | 24.4 |
| 2 2 −5 | 2.6027 | 34.43 | 2 | 268.1 | 9.3 | 78.6 | 11.9 |
| 1 0 9 | 2.5711 | 34.87 | 2 | 389.9 | 19.2 | 80.2 | 12.1 |
| 1 1 −9 | 2.5630 | 34.98 | 2 | 342.1 | 14.7 | 59.9 | 6.7 |
| 0 2 −5 | 2.5601 | 35.02 | 2 | 115.1 | 1.7 | 65.8 | 8.1 |
| 0 1 10 | 2.5356 | 35.37 | 2 | 372.6 | 17.0 | 83.5 | 12.8 |
| 2 0 6 | 2.4751 | 36.27 | 2 | 259.7 | 7.8 | 38.7 | 2.6 |
| 1 −1 7 | 2.4730 | 36.30 | 2 | 250.5 | 7.2 | 104.0 | 18.9 |
| 2 2 −6 | 2.4583 | 36.52 | 2 | 330.6 | 12.5 | 52.2 | 4.7 |
| −1 2 5 | 2.2917 | 39.28 | 2 | 146.1 | 2.1 | 77.7 | 9.1 |
| 0 2 −7 | 2.2684 | 39.70 | 2 | 253.2 | 6.1 | 72.1 | 7.7 |
| 3 2 −3 | 2.2614 | 39.83 | 2 | 244.6 | 5.6 | 108.1 | 17.2 |
| 1 −2 3 | 2.2406 | 40.22 | 2 | 385.3 | 13.7 | 53.5 | 4.1 |
| 1 3 −3 | 2.2293 | 40.43 | 2 | 284.5 | 7.4 | 11.1 | 0.2 |
| −2 1 6 | 2.1892 | 41.20 | 2 | 432.9 | 16.4 | 62.6 | 5.4 |
| 2 3 6 | 2.1780 | 41.42 | 2 | 480.5 | 19.9 | 67.9 | 6.3 |
| 3 1 −5 | 2.1738 | 41.51 | 2 | 386.6 | 12.8 | 39.8 | 2.2 |
| 3 2 5 | 2.1731 | 41.52 | 2 | 472.1 | 19.1 | 46.4 | 2.9 |
| 0 2 10 | 2.1620 | 41.74 | 2 | 183.7 | 2.9 | 100.8 | 13.8 |
| 0 2 −8 | 2.1338 | 42.32 | 2 | 391.4 | 12.6 | 108.1 | 15.5 |
| 0 3 2 | 2.1313 | 42.37 | 2 | 409.3 | 13.7 | 8.9 | 0.1 |
| 0 3 1 | 2.1290 | 42.42 | 2 | 297.2 | 7.2 | 40.2 | 2.1 |
| 3 0 −1 | 2.1021 | 42.99 | 2 | 516.6 | 21.2 | 27.9 | 1.0 |
| 2 3 7 | 2.1008 | 43.02 | 2 | 120.3 | 1.1 | 75.0 | 7.2 |
| 3 3 1 | 2.0879 | 43.30 | 2 | 414.2 | 13.4 | 13.1 | 0.2 |
| 1 −2 5 | 2.0816 | 43.44 | 2 | 313.2 | 7.6 | 62.2 | 4.9 |
| 2 0 −10 | 2.0750 | 43.58 | 2 | 391.4 | 11.8 | 118.7 | 17.7 |
| 2 2 10 | 2.0742 | 43.60 | 2 | 403.2 | 12.5 | 110.5 | 15.3 |
| 1 3 −5 | 2.0720 | 43.65 | 2 | 330.2 | 8.4 | 65.9 | 5.4 |
| 2 0 9 | 2.0671 | 43.76 | 2 | 213.2 | 3.5 | 75.7 | 7.2 |
| 3 3 −1 | 2.0651 | 43.80 | 2 | 312.8 | 7.4 | 75.3 | 7.1 |
| 3 1 −7 | 2.0184 | 44.87 | 2 | 311.2 | 7.0 | 65.5 | 5.1 |
| 1 1 13 | 1.9503 | 46.53 | 2 | 277.0 | 5.1 | 90.9 | 9.3 |
| −2 2 2 | 1.8415 | 49.45 | 2 | 616.5 | 22.0 | 189.6 | 36.4 |
| −2 2 1 | 1.8403 | 49.49 | 2 | 302.2 | 5.3 | 106.2 | 11.4 |
| 2 4 2 | 1.8287 | 49.82 | 2 | 562.3 | 18.0 | 212.0 | 44.9 |
| 2 4 1 | 1.8271 | 49.87 | 2 | 425.1 | 10.2 | 139.5 | 19.4 |
| 4 2 0 | 1.8042 | 50.55 | 2 | 634.3 | 22.1 | 196.6 | 37.7 |
| −2 2 5 | 1.7924 | 50.91 | 2 | 160.8 | 1.4 | 88.0 | 7.5 |
| 0 2 −11 | 1.7870 | 51.07 | 2 | 252.0 | 3.4 | 114.5 | 12.6 |
| 1 2 −12 | 1.7761 | 51.41 | 2 | 238.1 | 3.0 | 92.1 | 8.1 |
| 3 0 −9 | 1.7539 | 52.10 | 2 | 334.9 | 5.8 | 154.1 | 22.0 |
| 3 3 9 | 1.7497 | 52.24 | 2 | 236.9 | 2.9 | 106.8 | 10.5 |
| 3 0 8 | 1.7151 | 53.38 | 2 | 128.8 | 0.8 | 103.4 | 9.5 |
| 4 2 5 | 1.7067 | 53.66 | 2 | 75.8 | 0.3 | 93.7 | 7.8 |
| 0 2 −12 | 1.6898 | 54.24 | 2 | 120.1 | 0.7 | 99.0 | 8.5 |
| 4 1 4 | 1.6663 | 55.07 | 2 | 462.2 | 9.7 | 85.6 | 6.2 |
| 2 2 14 | 1.6514 | 55.61 | 2 | 123.8 | 0.7 | 108.0 | 9.7 |
| 2 0 −14 | 1.6506 | 55.64 | 2 | 164.5 | 1.2 | 130.1 | 14.1 |
| 2 0 13 | 1.6449 | 55.85 | 2 | 252.5 | 2.8 | 136.4 | 15.4 |
| 2 2 −13 | 1.6380 | 56.10 | 2 | 207.7 | 1.9 | 112.5 | 10.4 |
| 0 2 15 | 1.6194 | 56.80 | 2 | 273.1 | 3.1 | 114.0 | 10.5 |
| 1 3 −11 | 1.5839 | 58.20 | 2 | 279.6 | 3.1 | 95.4 | 7.1 |
| 2 4 10 | 1.5802 | 58.35 | 2 | 128.5 | 0.7 | 106.8 | 8.8 |
| 4 0 −1 | 1.5768 | 58.49 | 2 | 135.8 | 0.7 | 118.5 | 10.8 |
| 4 2 −8 | 1.5766 | 58.49 | 2 | 77.0 | 0.2 | 107.3 | 8.9 |
| 2 −2 7 | 1.5726 | 58.66 | 2 | 134.6 | 0.7 | 112.5 | 9.7 |
| 2 0 −15 | 1.5654 | 58.95 | 2 | 130.9 | 0.7 | 97.7 | 7.3 |
| 4 4 2 | 1.5640 | 59.01 | 2 | 177.6 | 1.2 | 129.3 | 12.7 |
| 2 4 −7 | 1.5624 | 59.08 | 2 | 181.9 | 1.3 | 131.8 | 13.2 |
| 2 0 14 | 1.5602 | 59.17 | 2 | 294.0 | 3.3 | 115.6 | 10.1 |
| 1 4 −6 | 1.5567 | 59.32 | 2 | 236.8 | 2.1 | 104.9 | 8.3 |
| 0 4 −2 | 1.5482 | 59.67 | 2 | 373.6 | 5.3 | 142.5 | 15.2 |
| 4 4 −2 | 1.5387 | 60.08 | 2 | 43.9 | 0.1 | 96.6 | 6.9 |
| −2 2 11 | 1.5368 | 60.16 | 2 | 280.4 | 2.9 | 120.2 | 10.7 |
| 0 0 17 | 1.5347 | 60.26 | 2 | 313.3 | 3.6 | 159.0 | 18.6 |
| 0 4 7 | 1.5345 | 60.26 | 2 | 271.8 | 2.7 | 137.3 | 13.9 |
| 4 2 9 | 1.5338 | 60.29 | 2 | 135.5 | 0.7 | 99.4 | 7.3 |
| 2 4 11 | 1.5314 | 60.40 | 2 | 243.5 | 2.2 | 111.0 | 9.1 |
| 4 0 3 | 1.5313 | 60.40 | 2 | 100.4 | 0.4 | 100.1 | 7.4 |
| 4 2 −9 | 1.5296 | 60.47 | 2 | 204.3 | 1.5 | 113.9 | 9.5 |
| 0 4 −3 | 1.5232 | 60.76 | 2 | 324.1 | 3.8 | 103.5 | 7.8 |
| 2 −2 8 | 1.5228 | 60.77 | 2 | 245.8 | 2.2 | 111.8 | 9.1 |
| 4 4 −3 | 1.5195 | 60.92 | 2 | 196.4 | 1.4 | 125.0 | 11.3 |
| 4 0 −6 | 1.5110 | 61.30 | 2 | 485.1 | 8.4 | 186.8 | 25.1 |
| 4 0 4 | 1.5078 | 61.45 | 2 | 276.1 | 2.7 | 112.7 | 9.1 |
| 4 4 6 | 1.5036 | 61.63 | 2 | 465.8 | 7.6 | 144.9 | 15.0 |
| −2 2 12 | 1.4868 | 62.41 | 2 | 222.1 | 1.7 | 103.1 | 7.4 |
| 4 2 10 | 1.4860 | 62.45 | 2 | 310.7 | 3.3 | 130.5 | 11.9 |
| 2 4 12 | 1.4821 | 62.63 | 2 | 197.1 | 1.3 | 110.1 | 8.4 |
| 4 4 10 | 1.3830 | 67.69 | 2 | 211.8 | 1.3 | 125.0 | 9.7 |
| 0 4 12 | 1.3714 | 68.35 | 2 | 346.7 | 3.4 | 108.2 | 7.2 |

### Limits

Texture, absorption, anomalous scattering and diffuse scattering are left out. No thermal factors or expansion could be calculated for S486, since too many of its interpolated phonons in the learned potential are imaginary. The neutron pattern is the nuclei's alone, with no magnetic lines. Fluorescence from Co would raise the background at this wavelength (copper Kα₁).
